# Simulated properties of K3Na7Li8Si6O3F36, polymorph F1 (part 6 of 6)

The nominal charges in K3Na7Li8Si6O3F36 are K +1, Na +1, Li +1, Si +4, O -2 and F -1. A structure search gave the polymorphs and their orderings their names. “The learned potential” is the interatomic potential of that search. PET-MAD and PET-OMat are open learned potentials, and are named wherever they're used. These logs supplement a report on the compound, whose other calculations supply the inputs that aren't derived here.

F1-1, one ordering of polymorph F1, as relaxed in r²SCAN+rVV10 with no U, in fractional coordinates:
P1; a 7.610, b 10.442, c 10.607, α 117.3, β 90.3, γ 98.6
K 0.492 0.417 0.663
K 0.256 0.248 0.248
K 0.546 0.647 0.369
Na 0.861 0.746 0.728
Na 0.230 0.961 0.664
Na 0.576 0.235 0.908
Na 0.222 0.834 0.184
Na 0.655 0.125 0.385
Na 0.065 0.657 0.350
Na 0.996 0.323 0.706
Li 0.831 0.876 0.251
Li 0.826 0.022 0.053
Li 0.200 0.636 0.895
Li 0.997 0.133 0.924
Li 0.585 0.808 0.016
Li 0.244 0.927 0.931
Li 0.546 0.885 0.783
Li 0.856 0.356 0.149
Si 0.826 0.435 0.440
Si 0.217 0.616 0.603
Si 0.227 0.454 0.029
Si 0.840 0.979 0.592
Si 0.191 0.074 0.465
Si 0.873 0.583 0.003
O 0.030 0.070 0.571
O 0.067 0.516 0.971
O 0.014 0.556 0.519
F 0.622 0.321 0.358
F 0.648 0.891 0.624
F 0.390 0.389 0.083
F 0.969 0.718 0.962
F 0.358 0.073 0.351
F 0.422 0.687 0.700
F 0.219 0.897 0.416
F 0.784 0.476 0.834
F 0.309 0.626 0.166
F 0.765 0.139 0.693
F 0.700 0.555 0.553
F 0.275 0.729 0.527
F 0.727 0.954 0.438
F 0.359 0.134 0.599
F 0.364 0.480 0.914
F 0.316 0.488 0.478
F 0.803 0.504 0.321
F 0.771 0.456 0.050
F 0.701 0.861 0.894
F 0.708 0.965 0.177
F 0.401 0.022 0.855
F 0.074 0.039 0.019
F 0.790 0.174 0.009
F 0.345 0.814 0.996
F 0.098 0.425 0.151
F 0.941 0.982 0.741
F 0.047 0.008 0.314
F 0.689 0.666 0.044
F 0.823 0.347 0.542
F 0.147 0.767 0.745
F 0.946 0.703 0.183
F 0.149 0.277 0.902
F 0.184 0.247 0.502
F 0.177 0.522 0.700
F 0.925 0.304 0.312
F 0.895 0.810 0.496
K has 8 to 10 F at 2.54–3.12 Å (uncounted ones from 3.12); Na has 5 to 8 O/F at 2.13–2.65 Å (uncounted ones from 2.71); Li has 4 or 5 O/F at 1.78–2.11 Å; Si has 6 O/F at 1.66–1.77 Å.
By those neighbours, the K polyhedra share edges and faces with one another and form isolated groups; the Na polyhedra share corners, edges and faces with one another and form chains; the Li polyhedra share corners and edges with one another and form chains; the Si polyhedra share corners with one another and form isolated groups. All the bonds between cations and anions together form a three-dimensional network.

A calculation below may use another cell or other axes, or relax the structure again.

## Adsorption of small molecules on K₃Na₇Li₈Si₆O₃F₃₆, polymorph F1

### Set-up

The slabs are cut from F1-1, the ordering of polymorph F1 that stands for the most weight at 300 K, 87%. Its indices are those of the surface energies.

The adsorption energy is E = E_both − E_slab − E_molecule, which is negative where the molecule binds. It bears on how the crystal takes to air, and on its use as a sensor or a catalyst.

The face is (001), on its best cut. It is the upper side of the (001) slab, whose other side differs and isn't searched. It is in a slab of 63 atoms whose surface cell is 7.61 by 10.44 Å at 98.6°, with one molecule in it. The sites are searched in PET-MAD, an open machine-learned potential trained on r²SCAN, with the D3 dispersion correction added. In each try the molecule is turned at random, lowered at a random place until it touches, and relaxed together with 30 of the slab's atoms. Those over 4 Å under the top are held. Water is also started split, as OH and H. A molecule counts as split if its own bonds have changed. After each try the molecule is taken away and the face relaxed again. If that lies over 0.05 eV under the clean face, the molecule has also set off a change of the face, and E_slab is the changed face's energy. A try doesn't count if it gains over 6 eV, if it only swaps an H with the slab, or if the molecule or a piece of it ends over 4.5 Å from the slab.

### The search

PET-MAD returned −362.0160 eV for the clean slab, and the following for the molecules alone.

| Molecule | Energy (eV) | Bonds (Å) |
| --- | --- | --- |
| H₂O | −15.3019 | O–H 0.96, O–H 0.96 |
| CO₂ | −24.7570 | C–O 1.16, C–O 1.16 |
| CO | −16.0395 | O–C 1.13 |
| NH₃ | −20.7768 | N–H 1.01, N–H 1.01, N–H 1.01 |

#### H₂O

The contacts are the shortest distance from each of the molecule's elements to the slab, and name the molecule's atom first. The height is its mean above the face's outermost atom.

| Started | Ended | Energy (eV) | E_slab (eV) | Adsorption energy (eV) | Its bonds (Å) | Closest contacts (Å) | Height (Å) | Face's largest move (Å) | Counts |
| --- | --- | --- | --- | --- | --- | --- | --- | --- | --- |
| split | whole | −378.1481 | −362.0160 | −0.830 | O–H 0.97, O–H 0.97 | H–F 1.85, O–Na 2.28 | 0.64 | 0.17 | yes |
| whole | whole | −378.1476 | −362.0160 | −0.830 | O–H 0.97, O–H 0.97 | H–F 1.85, O–Na 2.28 | 0.64 | 0.19 | yes |
| whole | whole | −378.1420 | −362.0160 | −0.824 | O–H 0.97, O–H 0.97 | H–F 1.77, O–Na 2.26 | 0.92 | 1.24 | yes |
| whole | whole | −378.1061 | −362.0160 | −0.788 | O–H 0.96, O–H 0.98 | H–F 1.60, O–Na 2.39 | 1.26 | 0.10 | yes |
| split | whole | −378.1051 | −362.0160 | −0.787 | O–H 0.96, O–H 0.98 | H–F 1.59, O–Na 2.39 | 1.24 | 0.11 | yes |
| whole | whole | −378.0853 | −362.0160 | −0.767 | O–H 0.96, O–H 0.97 | H–F 1.71, O–Na 2.28 | 1.10 | 1.21 | yes |
| split | whole | −378.0851 | −362.0160 | −0.767 | O–H 0.96, O–H 0.98 | H–F 1.71, O–Na 2.28 | 1.09 | 1.24 | yes |
| whole | whole | −378.0761 | −362.0160 | −0.758 | O–H 0.96, O–H 0.98 | H–F 1.74, O–Na 2.36 | 1.28 | 0.95 | yes |
| whole | whole | −378.0666 | −362.0160 | −0.749 | O–H 0.96, O–H 0.97 | H–F 1.89, O–Na 2.34 | 0.83 | 0.19 | yes |
| whole | whole | −378.0590 | −362.0160 | −0.741 | O–H 0.96, O–H 0.98 | H–F 1.65, O–Na 2.29 | 1.41 | 0.10 | yes |
| split | whole | −378.0565 | −362.0160 | −0.739 | O–H 0.96, O–H 0.98 | H–O 1.82, O–Na 2.40 | 0.75 | 1.01 | yes |
| split | whole | −378.0554 | −362.0160 | −0.738 | O–H 0.96, O–H 0.98 | H–O 1.83, O–Na 2.42 | 0.75 | 1.01 | yes |
| whole | whole | −378.0448 | −362.0160 | −0.727 | O–H 0.96, O–H 0.98 | H–F 1.75, O–Na 2.39 | 1.05 | 0.99 | yes |
| whole | whole | −378.0436 | −362.0160 | −0.726 | O–H 0.96, O–H 0.98 | H–F 1.73, O–Na 2.37 | 1.10 | 1.00 | yes |
| split | whole | −378.0349 | −362.0160 | −0.717 | O–H 0.96, O–H 0.97 | H–F 1.74, O–Na 2.30 | 1.20 | 0.14 | yes |
| whole | whole | −378.0309 | −362.0160 | −0.713 | O–H 0.96, O–H 0.97 | H–F 1.75, O–Na 2.31 | 1.13 | 0.13 | yes |
| whole | whole | −377.9618 | −362.0160 | −0.644 | O–H 0.96, O–H 0.97 | H–F 1.67, O–F 2.57 | 1.08 | 0.12 | yes |
| split | whole | −377.9271 | −362.0160 | −0.609 | O–H 0.97, O–H 0.97 | H–F 1.84, O–Na 2.42 | 0.56 | 0.13 | yes |
| whole | whole | −377.9205 | −362.0160 | −0.603 | O–H 0.96, O–H 0.97 | H–F 1.80, O–Na 2.36 | 1.42 | 0.21 | yes |
| split | whole | −377.9183 | −362.0160 | −0.600 | O–H 0.96, O–H 0.97 | H–F 1.91, O–Na 2.33 | 1.49 | 0.15 | yes |
| whole | whole | −377.8755 | −362.0160 | −0.558 | O–H 0.96, O–H 0.97 | H–F 1.77, O–Na 2.43 | 1.66 | 0.14 | yes |
| whole | whole | −377.8692 | −362.0160 | −0.551 | O–H 0.96, O–H 0.97 | H–F 1.84, O–Na 2.35 | 1.74 | 0.12 | yes |
| split | whole | −377.7920 | −362.0160 | −0.474 | O–H 0.96, O–H 0.97 | H–F 2.03, O–Na 2.35 | 1.80 | 0.12 | yes |
| split | split | −377.2731 | −362.0160 | 0.045 | O–H 0.96 | H–F 1.06, O–Si 1.83 | −0.52 | 1.51 | yes |
| split | split | −376.0785 | −362.0160 | 1.239 | O–H 0.96 | H–F 0.96, O–Na 2.20 | 0.27 | 1.88 | yes |
| split | split | −375.8707 | −362.0160 | 1.447 | O–H 0.96 | H–F 0.97, O–Na 2.21 | 0.43 | 1.18 | yes |
| split | split | −375.7441 | −362.0160 | 1.574 | O–H 0.96 | H–F 1.00, O–Na 2.29 | 0.18 | 0.96 | yes |
| split | split | −371.0128 | −362.0160 | 6.305 | O–H 1.15 | H–F 1.03, O–F 2.95 | 1.25 | 0.27 | yes, though still falling |

#### CO₂

| Started | Ended | Energy (eV) | E_slab (eV) | Adsorption energy (eV) | Its bonds (Å) | Closest contacts (Å) | Height (Å) | Face's largest move (Å) | Counts |
| --- | --- | --- | --- | --- | --- | --- | --- | --- | --- |
| whole | whole | −387.5262 | −362.0160 | −0.753 | C–O 1.16, C–O 1.16 | O–Na 2.41, C–F 2.65 | 1.29 | 0.10 | yes |
| whole | whole | −387.5258 | −362.0160 | −0.753 | C–O 1.16, C–O 1.16 | O–Na 2.41, C–F 2.66 | 1.28 | 0.07 | yes |
| whole | whole | −387.5247 | −362.0160 | −0.752 | C–O 1.16, C–O 1.16 | O–Na 2.42, C–F 2.61 | 1.27 | 0.08 | yes |
| whole | whole | −387.4115 | −362.0160 | −0.639 | C–O 1.16, C–O 1.16 | O–Na 2.39, C–F 2.63 | 1.82 | 1.10 | yes |
| whole | whole | −387.3772 | −362.0160 | −0.604 | C–O 1.16, C–O 1.16 | O–Na 2.42, C–F 2.70 | 1.01 | 0.08 | yes |
| whole | whole | −387.3164 | −362.0160 | −0.543 | C–O 1.16, C–O 1.16 | O–Na 2.41, C–F 2.89 | 1.24 | 0.21 | yes |
| whole | whole | −387.2864 | −362.0160 | −0.513 | C–O 1.16, C–O 1.16 | O–Na 2.44, C–F 3.04 | 1.31 | 0.13 | yes |
| whole | whole | −387.2622 | −362.0160 | −0.489 | C–O 1.15, C–O 1.16 | O–Na 2.46, C–F 2.76 | 1.88 | 0.10 | yes |
| whole | whole | −387.2527 | −362.0160 | −0.480 | C–O 1.16, C–O 1.16 | O–Na 2.37, C–F 2.67 | 2.18 | 0.15 | yes |
| whole | whole | −387.2289 | −362.0160 | −0.456 | C–O 1.16, C–O 1.16 | O–Na 2.53, C–F 2.70 | 1.77 | 0.08 | yes |
| whole | whole | −387.2121 | −362.0160 | −0.439 | C–O 1.15, C–O 1.17 | O–Na 2.45, C–F 2.64 | 2.28 | 0.16 | yes |
| whole | whole | −387.1959 | −362.0160 | −0.423 | C–O 1.16, C–O 1.16 | O–Na 2.37, C–Na 3.17 | 2.54 | 0.07 | yes |
| whole | whole | −387.1671 | −362.0160 | −0.394 | C–O 1.15, C–O 1.16 | C–F 2.69, O–F 2.75 | 1.75 | 0.08 | yes |
| whole | whole | −386.9914 | −362.0160 | −0.218 | C–O 1.16, C–O 1.16 | O–K 2.84, C–K 3.96 | 2.51 | 0.08 | yes |

#### CO

| Started | Ended | Energy (eV) | E_slab (eV) | Adsorption energy (eV) | Its bonds (Å) | Closest contacts (Å) | Height (Å) | Face's largest move (Å) | Counts |
| --- | --- | --- | --- | --- | --- | --- | --- | --- | --- |
| whole | whole | −378.4162 | −362.0160 | −0.361 | O–C 1.12 | C–Na 2.68, O–F 3.01 | 1.42 | 0.05 | yes |
| whole | whole | −378.4161 | −362.0160 | −0.361 | O–C 1.12 | C–Na 2.69, O–F 3.01 | 1.43 | 0.07 | yes |
| whole | whole | −378.3689 | −362.0160 | −0.313 | O–C 1.13 | O–Na 2.64, C–F 2.73 | 1.30 | 0.10 | yes |
| whole | whole | −378.3679 | −362.0160 | −0.312 | O–C 1.13 | O–Na 2.64, C–F 2.72 | 1.28 | 0.14 | yes |
| whole | whole | −378.2952 | −362.0160 | −0.240 | O–C 1.12 | C–Na 2.75, O–F 3.37 | 2.17 | 0.08 | yes |
| whole | whole | −378.2698 | −362.0160 | −0.214 | O–C 1.12 | C–F 2.73, O–F 3.17 | 2.49 | 0.11 | yes |
| whole | whole | −378.2611 | −362.0160 | −0.206 | O–C 1.13 | O–Na 2.69, C–Na 2.70 | 1.20 | 0.10 | yes |
| whole | whole | −378.2532 | −362.0160 | −0.198 | O–C 1.13 | O–Na 2.46, C–F 3.00 | 1.20 | 0.11 | yes |
| whole | whole | −378.2485 | −362.0160 | −0.193 | O–C 1.12 | C–F 2.73, O–Na 2.82 | 1.32 | 0.06 | yes |
| whole | whole | −378.2362 | −362.0160 | −0.181 | O–C 1.13 | C–Na 2.68, O–F 3.06 | 1.20 | 0.11 | yes |
| whole | whole | −378.1984 | −362.0160 | −0.143 | O–C 1.13 | C–F 2.75, O–F 2.97 | 1.91 | 0.07 | yes |
| whole | whole | −378.1799 | −362.0160 | −0.124 | O–C 1.13 | C–F 2.82, O–F 2.96 | 1.78 | 0.06 | yes |
| whole | whole | −378.1603 | −362.0160 | −0.105 | O–C 1.13 | C–F 2.71, O–F 3.01 | 2.29 | 0.06 | yes |
| whole | whole | −378.1042 | −362.0160 | −0.049 | O–C 1.13 | C–Na 3.17, O–Na 3.42 | 2.69 | 0.06 | yes |

#### NH₃

| Started | Ended | Energy (eV) | E_slab (eV) | Adsorption energy (eV) | Its bonds (Å) | Closest contacts (Å) | Height (Å) | Face's largest move (Å) | Counts |
| --- | --- | --- | --- | --- | --- | --- | --- | --- | --- |
| whole | whole | −383.5333 | −362.0160 | −0.740 | N–H 1.01, N–H 1.01, N–H 1.02 | H–F 2.08, N–Na 2.38 | 1.21 | 0.16 | yes |
| whole | whole | −383.5328 | −362.0160 | −0.740 | N–H 1.01, N–H 1.01, N–H 1.02 | H–F 2.12, N–Na 2.38 | 1.21 | 0.17 | yes |
| whole | whole | −383.5273 | −362.0160 | −0.735 | N–H 1.01, N–H 1.01, N–H 1.02 | H–F 2.17, N–Na 2.38 | 1.19 | 0.17 | yes |
| whole | whole | −383.5159 | −362.0160 | −0.723 | N–H 1.01, N–H 1.01, N–H 1.01 | H–F 2.02, N–Na 2.37 | 1.43 | 1.23 | yes |
| whole | whole | −383.5121 | −362.0160 | −0.719 | N–H 1.01, N–H 1.01, N–H 1.02 | H–F 2.04, N–Na 2.38 | 1.50 | 1.24 | yes |
| whole | whole | −383.4411 | −362.0160 | −0.648 | N–H 1.01, N–H 1.01, N–H 1.02 | H–F 1.99, N–Na 2.42 | 1.63 | 0.15 | yes |
| whole | whole | −383.4358 | −362.0160 | −0.643 | N–H 1.01, N–H 1.01, N–H 1.02 | H–F 1.98, N–Na 2.41 | 1.74 | 0.13 | yes |
| whole | whole | −383.3608 | −362.0160 | −0.568 | N–H 1.01, N–H 1.01, N–H 1.02 | H–F 1.98, N–Na 2.47 | 1.69 | 0.12 | yes |
| whole | whole | −383.3580 | −362.0160 | −0.565 | N–H 1.01, N–H 1.01, N–H 1.02 | H–F 1.95, N–Na 2.47 | 1.59 | 0.15 | yes |
| whole | whole | −383.3492 | −362.0160 | −0.556 | N–H 1.01, N–H 1.01, N–H 1.01 | H–F 2.29, N–Na 2.47 | 1.82 | 0.13 | yes |
| whole | whole | −383.2797 | −362.0160 | −0.487 | N–H 1.01, N–H 1.01, N–H 1.01 | H–F 2.28, N–Na 2.47 | 1.81 | 0.24 | yes |
| whole | whole | −383.2441 | −362.0160 | −0.451 | N–H 1.01, N–H 1.01, N–H 1.01 | H–F 2.31, N–Na 2.44 | 1.84 | 0.09 | yes |
| whole | whole | −383.0616 | −362.0160 | −0.269 | N–H 1.00, N–H 1.01, N–H 1.01 | H–F 1.94, N–Na 2.72 | 1.70 | 0.07 | yes |
| whole | whole | −382.9005 | −362.0160 | −0.108 | N–H 1.01, N–H 1.01, N–H 1.01 | H–F 2.15, N–F 3.06 | 2.56 | 0.07 | yes |

For the most strongly bound try, H₂O, E = −378.1481 − (−362.0160) − (−15.3019) = −0.830 eV. The whole search took 11 minutes on a machine with 60 CPU cores.

### The check in DFT

These lowest tries are run as they are in r²SCAN+rVV10, with a dipole correction, a 600 eV cutoff and a 2×1×1 mesh. Forces remain, since DFT relaxes nothing here and the held atoms never moved. For the clean slab VASP printed:

```
       N       E                     dE             d eps       ncg     rms          rms(c)
DAV:   1    -0.450565940854E+03   -0.45057E+03   -0.11873E+01  1440   0.161E+01    0.579E+00
DAV:   2    -0.450506006191E+03    0.59935E-01   -0.70594E-01  1552   0.444E+00    0.435E+00
DAV:   3    -0.450494849902E+03    0.11156E-01   -0.38234E-01  1472   0.246E+00    0.992E-01
DAV:   4    -0.450483932260E+03    0.10918E-01   -0.63121E-02  1624   0.126E+00    0.204E-01
DAV:   5    -0.450484418502E+03   -0.48624E-03   -0.50216E-03  1464   0.287E-01    0.116E-01
DAV:   6    -0.450484487098E+03   -0.68596E-04   -0.34757E-04  1136   0.915E-02    0.670E-02
DAV:   7    -0.450484650329E+03   -0.16323E-03   -0.18529E-04   864   0.813E-02    0.258E-02
DAV:   8    -0.450484732974E+03   -0.82645E-04   -0.11437E-04   840   0.681E-02    0.109E-02
DAV:   9    -0.450484833405E+03   -0.10043E-03   -0.51106E-05   736   0.401E-02    0.728E-03
DAV:  10    -0.450484932727E+03   -0.99322E-04   -0.51717E-05   768   0.348E-02    0.947E-03
DAV:  11    -0.450485012087E+03   -0.79360E-04   -0.34790E-05   736   0.355E-02    0.454E-03
DAV:  12    -0.450485048969E+03   -0.36882E-04   -0.30695E-05   792   0.245E-02
   1 F= -.45048505E+03 E0= -.45048505E+03  d E =-.472799E-11

  FREE ENERGIE OF THE ION-ELECTRON SYSTEM (eV)
  ---------------------------------------------------
  free  energy   TOTEN  =      -450.48504897 eV

  energy  without entropy=     -450.48504897  energy(sigma->0) =     -450.48504897

 dipolmoment           0.000000      0.000000     -0.161826 electrons x Angstroem
```

With H₂O:

```
       N       E                     dE             d eps       ncg     rms          rms(c)
DAV:   1    -0.466486311485E+03   -0.46649E+03   -0.11810E+01  1528   0.160E+01    0.578E+00
DAV:   2    -0.466421673187E+03    0.64638E-01   -0.66523E-01  1608   0.414E+00    0.439E+00
DAV:   3    -0.466409045979E+03    0.12627E-01   -0.34187E-01  1544   0.229E+00    0.103E+00
DAV:   4    -0.466400390838E+03    0.86551E-02   -0.52086E-02  1680   0.115E+00    0.210E-01
DAV:   5    -0.466400672638E+03   -0.28180E-03   -0.42634E-03  1560   0.268E-01    0.111E-01
DAV:   6    -0.466400705312E+03   -0.32675E-04   -0.28053E-04  1104   0.926E-02
   1 F= -.46640071E+03 E0= -.46640071E+03  d E =-.276770E-33

  FREE ENERGIE OF THE ION-ELECTRON SYSTEM (eV)
  ---------------------------------------------------
  free  energy   TOTEN  =      -466.40070531 eV

  energy  without entropy=     -466.40070531  energy(sigma->0) =     -466.40070531

 dipolmoment           0.000000      0.000000      0.079446 electrons x Angstroem

 POSITION                                       TOTAL-FORCE (eV/Angst)
 -----------------------------------------------------------------------------------
      1.69342      0.24129     17.54896         0.037987     -0.017587      0.005227
      2.52017      1.45364     17.18581        -0.015273     -0.002888      0.003613
      3.21940      6.04186      8.86262        -0.008315      0.026064     -0.036435
      0.65809      1.92172      8.70349         0.036819      0.047192     -0.051619
      5.91372      7.17375      9.18939        -0.007536     -0.046021     -0.090668
      0.60670      5.15146      9.08635         0.014472     -0.034074     -0.056762
      3.10747      3.30811      9.82705        -0.023430      0.031965     -0.012744
      5.25528      4.42512      9.92093         0.004723     -0.014208      0.008794
      4.33386      8.32429     11.14498        -0.144521     -0.049648     -0.300795
      4.88623      2.86904     12.09630        -0.091889     -0.206506      0.043662
      7.25002      0.57160      9.50613        -0.005149      0.019775     -0.026732
      5.20138      8.52959     14.62268        -0.047761      0.109498     -0.132146
      6.17999      3.31296     15.11065         0.044247      0.069498      0.005052
      1.74371      1.19739     17.70374        -0.006450      0.037147      0.071722
      5.12031      0.84349      8.25109         0.005012     -0.022798     -0.020743
      1.56824      6.56506      8.60229        -0.040951      0.049286      0.093865
      3.95523      4.47513      8.70173        -0.039642     -0.035801      0.049906
     -0.88246      8.73616      8.84205         0.023830      0.064321      0.009641
      1.96113      0.46467      8.94879         0.013313     -0.000050     -0.008250
      6.17060      2.73757      9.48672        -0.008202     -0.062387      0.032939
      1.27003      3.45468      9.51054         0.006138      0.003574      0.051623
      4.17607      7.37396      9.54826         0.016835      0.033585      0.077060
      6.63016      5.63576      9.81800         0.011547      0.024617      0.040272
      4.12355      1.76626     10.23577         0.043805     -0.025149     -0.022613
      3.51928      9.88616     10.28357        -0.003293      0.019841     -0.052206
      0.74060      8.99487     10.52599        -0.234672      0.249241      0.191212
      6.06893      9.03518     11.16309        -0.070434     -0.125437      0.054946
      1.30969      0.71247     11.30583         0.058466      0.033757      0.121039
      3.81809      4.15023     11.40614         0.260731     -0.145312     -0.584777
      6.03935      1.41716     11.46636         0.131892      0.086557      0.568473
      4.92911      6.99025     12.66890        -0.152419     -0.072950      0.028246
      6.32198      3.92279     12.69066         0.178895     -0.072972     -0.198134
      3.69078      9.00915     12.75877        -0.092360      0.128828      0.071610
      1.00648      4.38282     12.95217         0.006972     -0.000511     -0.068235
      2.59230      6.94056     13.12648        -0.038704     -0.026974     -0.068050
      0.22777      2.25591     13.61374         0.030165     -0.036123     -0.072893
      4.09067      2.71004     13.80672        -0.012650      0.005270     -0.079929
     -0.01034      8.09292     14.35095         0.064767     -0.013009     -0.106971
      5.56604      0.98324     14.57200         0.025884     -0.076425     -0.080402
     -0.55387      5.45631     14.38455         0.014087      0.063539     -0.029389
     -0.73674     10.30096     14.85070         0.011519      0.060473     -0.052972
      4.01369      6.30854     14.86832        -0.012435     -0.027110     -0.046928
      2.80554      8.41418     14.94402        -0.037866      0.023230     -0.064817
      0.95558      3.83110     15.28953         0.008987     -0.003590     -0.044149
      3.50515      1.28836     15.62600         0.009420     -0.030009     -0.063225
      3.97935      3.60253     16.06969        -0.016300     -0.003139     -0.031919
      0.40106      8.98771     16.50647        -0.058947     -0.003517     -0.050277
      6.44233      7.24463     16.37405        -0.012592      0.003982     -0.052313
      5.46790      1.77946     16.83586         0.002268     -0.034384     -0.026962
      5.70100      9.54413     16.79705        -0.012925      0.052808     -0.026302
      2.15327      8.80700      8.82616         0.034183     -0.027645      0.019231
      0.32249      2.77367     11.46814         0.106964     -0.101845     -0.512860
      7.02227      0.12070     13.08231         0.014827     -0.022586      0.066134
      3.17701      4.75524     13.34884         0.004314      0.026195      0.094143
      0.12498      1.70788     16.18520        -0.033347     -0.011125     -0.038927
      5.51233      5.29078     16.06256        -0.037078      0.047711     -0.002843
      3.56095      9.90522     16.33240         0.011726     -0.017036      0.011613
      5.65923      1.08061      9.78369        -0.036320      0.023810      0.105646
     -0.62047      9.94525     10.01594         0.004283     -0.083770      0.080467
      3.96505      7.72168     13.87425         0.012019     -0.004753      0.294620
     -0.23188      3.83325     14.06997         0.004438      0.003973      0.191487
      4.82686      2.33830     15.34274        -0.013500      0.037533      0.181781
     -1.02752      8.75038     15.55787         0.072709     -0.110295      0.246044
     -0.06736      6.72826     12.07131         0.013331      0.181288      0.178117
      1.45435     10.29873     13.27064         0.003300     -0.029290      0.089913
      1.38366      6.47823     15.84601        -0.029915      0.032367      0.026887
 -----------------------------------------------------------------------------------
    total drift:                               -0.041187     -0.001912     -0.066334
```

For H₂O alone:

```
  FREE ENERGIE OF THE ION-ELECTRON SYSTEM (eV)
  ---------------------------------------------------
  free  energy   TOTEN  =       -15.06444121 eV

  energy  without entropy=      -15.06444121  energy(sigma->0) =      -15.06444121
```

So E = −466.4007 − (−450.4850) − (−15.0644) = −0.851 eV, against PET-MAD's −0.830. The largest force on the molecule's atoms is 0.08 eV/Å.

With CO₂:

```
       N       E                     dE             d eps       ncg     rms          rms(c)
DAV:   1    -0.476385848817E+03   -0.47639E+03   -0.12072E+01  1544   0.163E+01    0.591E+00
DAV:   2    -0.476317106434E+03    0.68742E-01   -0.69832E-01  1648   0.420E+00    0.437E+00
DAV:   3    -0.476307482182E+03    0.96243E-02   -0.39237E-01  1504   0.247E+00    0.956E-01
DAV:   4    -0.476295465957E+03    0.12016E-01   -0.68172E-02  1656   0.128E+00    0.229E-01
DAV:   5    -0.476295901179E+03   -0.43522E-03   -0.61496E-03  1608   0.319E-01    0.142E-01
DAV:   6    -0.476295963863E+03   -0.62684E-04   -0.50226E-04  1440   0.119E-01
   1 F= -.47629596E+03 E0= -.47629596E+03  d E =-.637913E-43

  FREE ENERGIE OF THE ION-ELECTRON SYSTEM (eV)
  ---------------------------------------------------
  free  energy   TOTEN  =      -476.29596386 eV

  energy  without entropy=     -476.29596386  energy(sigma->0) =     -476.29596386

 dipolmoment           0.000000      0.000000     -0.232331 electrons x Angstroem

 POSITION                                       TOTAL-FORCE (eV/Angst)
 -----------------------------------------------------------------------------------
      3.21940      6.04186      8.86262        -0.007233      0.027816     -0.040167
      0.65809      1.92172      8.70349         0.038431      0.040537     -0.048914
      5.91372      7.17375      9.18939        -0.007771     -0.040127     -0.088995
      0.60670      5.15146      9.08635         0.015437     -0.031726     -0.062885
      3.10747      3.30811      9.82705        -0.021648      0.026836     -0.016565
      5.25528      4.42512      9.92093         0.004252     -0.014364      0.000500
      4.33386      8.32429     11.14498        -0.137518     -0.045806     -0.304494
      4.88623      2.86904     12.09630        -0.120157     -0.218380      0.084276
      2.60257      0.65691     18.11279        -0.016867     -0.045326     -0.102625
      7.25002      0.57160      9.50613        -0.014746      0.027849     -0.024459
      5.21316      8.53431     14.60439        -0.012356      0.106190     -0.023608
      6.14379      3.32185     15.10274         0.054439      0.057593      0.066475
      1.65854      1.31290     17.97111        -0.181514      0.138163     -0.015162
      3.54801      0.02213     18.32358         0.225087     -0.123751      0.088514
      5.12031      0.84349      8.25109         0.006337     -0.020252     -0.017630
      1.56824      6.56506      8.60229        -0.041121      0.043728      0.100745
      3.95523      4.47513      8.70173        -0.039104     -0.034890      0.058659
     -0.88246      8.73616      8.84205         0.020210      0.060156      0.007740
      1.96113      0.46467      8.94879         0.011673      0.003578     -0.010709
      6.17060      2.73757      9.48672        -0.005858     -0.054765      0.039967
      1.27003      3.45468      9.51054         0.004259      0.011089      0.062149
      4.17607      7.37396      9.54826         0.017214      0.028714      0.083054
      6.63016      5.63576      9.81800         0.013734      0.021048      0.049751
      4.12355      1.76626     10.23577         0.049763     -0.017522     -0.017871
      3.51928      9.88616     10.28357         0.001316      0.020319     -0.050305
      0.74060      8.99487     10.52599        -0.237241      0.240897      0.186626
      6.06893      9.03518     11.16309        -0.079916     -0.131251      0.056057
      1.30969      0.71247     11.30583         0.067909      0.037705      0.135934
      3.81809      4.15023     11.40614         0.256991     -0.136603     -0.563271
      6.03935      1.41716     11.46636         0.129965      0.093895      0.586186
      4.92911      6.99025     12.66890        -0.228879     -0.091329      0.080879
      6.32198      3.92279     12.69066         0.198120     -0.025120     -0.178837
      3.69078      9.00915     12.75877        -0.121382      0.150559      0.054554
      1.01065      4.36655     12.98403         0.001044      0.007449     -0.020352
      2.58894      6.94870     13.13379        -0.016581     -0.020823     -0.013025
      0.20210      2.24812     13.62547         0.039698     -0.030231     -0.043763
      4.06271      2.70360     13.81679         0.006010     -0.023785     -0.012629
     -0.00887      8.08335     14.34678         0.039277     -0.003689     -0.022634
      5.54431      0.97941     14.59453         0.011034     -0.071297     -0.018285
     -0.55189      5.45452     14.39566         0.008607      0.061164      0.011084
     -0.72174     10.30393     14.81871         0.000636      0.010418     -0.002426
      4.00875      6.31811     14.87435        -0.008723     -0.023248     -0.019095
      2.81815      8.43364     14.95269        -0.051234     -0.016995     -0.032091
      0.91924      3.79986     15.32894         0.023477      0.031706     -0.037750
      3.48856      1.29863     15.66763        -0.062795     -0.050026      0.016367
      3.96288      3.61332     16.08802        -0.017433      0.014976     -0.013112
      0.37930      8.99804     16.49054         0.019993      0.009112      0.013507
      6.41640      7.25882     16.38101         0.011415      0.033387     -0.008872
      5.48265      1.80565     16.84872        -0.011678     -0.061277      0.044028
      5.68838      9.59132     16.76612         0.018548      0.025516     -0.019861
      2.15327      8.80700      8.82616         0.031909     -0.023987      0.020401
      0.32249      2.77367     11.46814         0.110418     -0.106839     -0.462777
      7.00563      0.12122     13.09152        -0.006630     -0.000568      0.000941
      3.19081      4.76635     13.35245        -0.018066      0.005227      0.037134
      0.13051      1.64539     16.13091         0.005390     -0.016333     -0.049246
      5.49370      5.30230     16.06885         0.007390     -0.000177     -0.063910
      3.51263      9.91116     16.41051         0.018965     -0.001019     -0.025495
      5.65923      1.08061      9.78369        -0.039417      0.005368      0.088724
     -0.62047      9.94525     10.01594         0.023614     -0.078639      0.118236
      3.96634      7.72914     13.87927         0.022417      0.017864      0.113214
     -0.24806      3.82821     14.08624        -0.001095     -0.020697      0.037273
      4.80028      2.33766     15.36344         0.005755      0.113406     -0.007428
     -1.02782      8.75810     15.55277         0.003230     -0.070954      0.030371
     -0.06736      6.72826     12.07131         0.012811      0.176818      0.175330
      1.46522     10.30503     13.30714         0.001185     -0.023244      0.018475
      1.38037      6.49503     15.84974        -0.030995      0.025960     -0.027905
 -----------------------------------------------------------------------------------
    total drift:                               -0.056711      0.003372     -0.032579
```

For CO₂ alone:

```
  FREE ENERGIE OF THE ION-ELECTRON SYSTEM (eV)
  ---------------------------------------------------
  free  energy   TOTEN  =       -25.19075556 eV

  energy  without entropy=      -25.19075556  energy(sigma->0) =      -25.19075556
```

So E = −476.2960 − (−450.4850) − (−25.1908) = −0.620 eV, against PET-MAD's −0.753. The largest force on the molecule's atoms is 0.27 eV/Å.

With NH₃:

```
       N       E                     dE             d eps       ncg     rms          rms(c)
DAV:   1    -0.471508063488E+03   -0.47151E+03   -0.11887E+01  1536   0.160E+01    0.578E+00
DAV:   2    -0.471449178914E+03    0.58885E-01   -0.68063E-01  1592   0.421E+00    0.438E+00
DAV:   3    -0.471436561429E+03    0.12617E-01   -0.35105E-01  1536   0.233E+00    0.103E+00
DAV:   4    -0.471427370658E+03    0.91908E-02   -0.53018E-02  1688   0.114E+00    0.204E-01
DAV:   5    -0.471427756351E+03   -0.38569E-03   -0.46006E-03  1568   0.274E-01    0.115E-01
DAV:   6    -0.471427800936E+03   -0.44585E-04   -0.27962E-04  1120   0.885E-02
   1 F= -.47142780E+03 E0= -.47142780E+03  d E =-.872685E-38

  FREE ENERGIE OF THE ION-ELECTRON SYSTEM (eV)
  ---------------------------------------------------
  free  energy   TOTEN  =      -471.42780094 eV

  energy  without entropy=     -471.42780094  energy(sigma->0) =     -471.42780094

 dipolmoment           0.000000      0.000000     -0.251164 electrons x Angstroem

 POSITION                                       TOTAL-FORCE (eV/Angst)
 -----------------------------------------------------------------------------------
      2.60180      1.84013     17.68323         0.062913      0.027728     -0.009186
      1.59390      1.40620     18.90816         0.035561     -0.000447      0.069674
      1.85581      0.39076     17.64909         0.034768     -0.053906     -0.016281
      3.21940      6.04186      8.86262        -0.007633      0.026796     -0.037475
      0.65809      1.92172      8.70349         0.036499      0.045915     -0.053373
      5.91372      7.17375      9.18939        -0.007546     -0.044810     -0.090825
      0.60670      5.15146      9.08635         0.014036     -0.032501     -0.059862
      3.10747      3.30811      9.82705        -0.020119      0.030768     -0.012285
      5.25528      4.42512      9.92093         0.003276     -0.014430      0.008152
      4.33386      8.32429     11.14498        -0.144620     -0.046908     -0.302675
      4.88623      2.86904     12.09630        -0.115560     -0.211484      0.080894
      1.73548      1.36706     17.90867        -0.130398      0.035610     -0.038033
      7.25002      0.57160      9.50613        -0.003768      0.021625     -0.021460
      5.19423      8.53468     14.62940        -0.039767      0.114996     -0.117449
      6.14729      3.32078     15.10933         0.023993      0.059394      0.011394
      5.12031      0.84349      8.25109         0.006374     -0.021774     -0.017678
      1.56824      6.56506      8.60229        -0.041852      0.047485      0.098280
      3.95523      4.47513      8.70173        -0.039550     -0.034746      0.054940
     -0.88246      8.73616      8.84205         0.022725      0.063970      0.012087
      1.96113      0.46467      8.94879         0.012552      0.001660     -0.003912
      6.17060      2.73757      9.48672        -0.006526     -0.058749      0.035942
      1.27003      3.45468      9.51054         0.005136      0.007073      0.059273
      4.17607      7.37396      9.54826         0.017534      0.031902      0.081379
      6.63016      5.63576      9.81800         0.012176      0.023224      0.043892
      4.12355      1.76626     10.23577         0.045310     -0.023001     -0.020943
      3.51928      9.88616     10.28357        -0.001607      0.019570     -0.051469
      0.74060      8.99487     10.52599        -0.236898      0.249513      0.191619
      6.06893      9.03518     11.16309        -0.071779     -0.125913      0.055665
      1.30969      0.71247     11.30583         0.053306      0.042334      0.126888
      3.81809      4.15023     11.40614         0.260221     -0.137492     -0.605246
      6.03935      1.41716     11.46636         0.136549      0.092016      0.565162
      4.92911      6.99025     12.66890        -0.172562     -0.054220      0.066061
      6.32198      3.92279     12.69066         0.133948     -0.082860     -0.261482
      3.69078      9.00915     12.75877        -0.084240      0.144315      0.033045
      1.00150      4.38843     12.98031         0.021385      0.011483     -0.094912
      2.58954      6.94249     13.12393        -0.019470     -0.031498     -0.074685
      0.21964      2.26358     13.63393         0.032585     -0.033281     -0.100479
      4.06349      2.72921     13.80827         0.000464     -0.012347     -0.074967
     -0.02314      8.10191     14.34564         0.056576     -0.014876     -0.086681
      5.55317      0.99546     14.54774        -0.000767     -0.060397     -0.042935
     -0.58421      5.46486     14.38169         0.021292      0.062094     -0.027085
     -0.74623     10.30806     14.85823         0.004533      0.043774     -0.033054
      4.00783      6.31198     14.86983        -0.025995     -0.021274     -0.056333
      2.79837      8.41768     14.93567        -0.060992      0.000866     -0.057533
      0.91334      3.84881     15.31991         0.044798      0.006763     -0.045497
      3.49275      1.28188     15.61587         0.010991     -0.023172     -0.042666
      3.95600      3.59552     16.09385         0.006628     -0.006511     -0.034724
      0.39298      8.98594     16.50477        -0.023681     -0.006408     -0.034603
      6.43034      7.24522     16.37539         0.005508     -0.018854     -0.022324
      5.45923      1.77183     16.83132        -0.008146     -0.041420     -0.018332
      5.69035      9.54397     16.80792        -0.003371      0.048132     -0.023246
      2.15327      8.80700      8.82616         0.034108     -0.026537      0.017846
      0.32249      2.77367     11.46814         0.110182     -0.087050     -0.434551
      7.02171      0.12240     13.08171         0.016207     -0.015329      0.077995
      3.18245      4.76561     13.34498        -0.019793      0.023645      0.081271
      0.14232      1.71831     16.17293         0.019426     -0.039608     -0.031736
      5.49490      5.29105     16.06464        -0.014662      0.034807     -0.033351
      3.56236      9.91079     16.29405         0.016578      0.004114      0.010509
      5.65923      1.08061      9.78369        -0.040319      0.020222      0.102796
     -0.62047      9.94525     10.01594         0.006181     -0.087434      0.075203
      3.96412      7.72464     13.87369         0.018493     -0.003739      0.290124
     -0.25265      3.84003     14.08108        -0.018228     -0.009969      0.213343
      4.79756      2.33432     15.34115         0.011488      0.042219      0.153436
     -1.03117      8.75753     15.56785         0.029204     -0.083649      0.179918
     -0.06736      6.72826     12.07131         0.009583      0.183018      0.177538
      1.45066     10.29930     13.27204        -0.001324     -0.021515      0.101254
      1.36908      6.48919     15.81389        -0.031916      0.021076      0.013746
 -----------------------------------------------------------------------------------
    total drift:                               -0.045786     -0.020972     -0.045760
```

For NH₃ alone:

```
  FREE ENERGIE OF THE ION-ELECTRON SYSTEM (eV)
  ---------------------------------------------------
  free  energy   TOTEN  =       -20.19720939 eV

  energy  without entropy=      -20.19720939  energy(sigma->0) =      -20.19720939
```

So E = −471.4278 − (−450.4850) − (−20.1972) = −0.746 eV, against PET-MAD's −0.740. The largest force on the molecule's atoms is 0.14 eV/Å.

With H₂O, split:

```
       N       E                     dE             d eps       ncg     rms          rms(c)
DAV:   1    -0.465583783990E+03   -0.46558E+03   -0.11877E+01  1568   0.160E+01    0.580E+00
DAV:   2    -0.465525083074E+03    0.58701E-01   -0.68871E-01  1616   0.417E+00    0.441E+00
DAV:   3    -0.465511773705E+03    0.13309E-01   -0.35896E-01  1536   0.242E+00    0.100E+00
DAV:   4    -0.465502234493E+03    0.95392E-02   -0.55273E-02  1680   0.117E+00    0.221E-01
DAV:   5    -0.465502695738E+03   -0.46125E-03   -0.52744E-03  1592   0.301E-01    0.115E-01
DAV:   6    -0.465502759498E+03   -0.63760E-04   -0.46917E-04  1392   0.112E-01
   1 F= -.46550276E+03 E0= -.46550276E+03  d E =-.144107E-39

  FREE ENERGIE OF THE ION-ELECTRON SYSTEM (eV)
  ---------------------------------------------------
  free  energy   TOTEN  =      -465.50275950 eV

  energy  without entropy=     -465.50275950  energy(sigma->0) =     -465.50275950

 dipolmoment           0.000000      0.000000     -0.122035 electrons x Angstroem

 POSITION                                       TOTAL-FORCE (eV/Angst)
 -----------------------------------------------------------------------------------
      3.93093      2.60577     17.57989        -0.055635      0.021027      0.049757
      5.64136      2.01135     17.64933         0.060671     -0.018518      0.025390
      3.21940      6.04186      8.86262        -0.001417      0.031740     -0.046179
      0.65809      1.92172      8.70349         0.034017      0.030536     -0.050924
      5.91372      7.17375      9.18939        -0.008732     -0.032711     -0.086934
      0.60670      5.15146      9.08635         0.006837     -0.029403     -0.081344
      3.10747      3.30811      9.82705        -0.006325      0.000115     -0.013075
      5.25528      4.42512      9.92093         0.007054     -0.023173      0.006597
      4.33386      8.32429     11.14498        -0.117575     -0.050678     -0.288713
      4.88623      2.86904     12.09630        -0.059790     -0.285415     -0.090760
      7.25002      0.57160      9.50613        -0.010396      0.032525     -0.046651
      5.27447      8.56257     14.58257        -0.020506      0.115701     -0.105371
      5.87813      3.43049     15.06069         0.055199      0.063140     -0.009795
      4.76374      2.79715     17.14025        -0.034267     -0.066885     -0.100969
      5.12031      0.84349      8.25109         0.007703     -0.023092     -0.026904
      1.56824      6.56506      8.60229        -0.041881      0.039777      0.104600
      3.95523      4.47513      8.70173        -0.044765     -0.030201      0.057862
     -0.88246      8.73616      8.84205         0.026491      0.055743     -0.000949
      1.96113      0.46467      8.94879         0.014100      0.000702     -0.015040
      6.17060      2.73757      9.48672         0.003438     -0.042952      0.032190
      1.27003      3.45468      9.51054         0.001513      0.027936      0.080335
      4.17607      7.37396      9.54826         0.008579      0.023245      0.076747
      6.63016      5.63576      9.81800         0.023619      0.014887      0.045198
      4.12355      1.76626     10.23577         0.064311     -0.017529     -0.054993
      3.51928      9.88616     10.28357        -0.006410      0.004516     -0.051055
      0.74060      8.99487     10.52599        -0.219709      0.230479      0.187938
      6.06893      9.03518     11.16309        -0.070351     -0.123502      0.042862
      1.30969      0.71247     11.30583         0.051625      0.064347      0.130068
      3.81809      4.15023     11.40614         0.243909     -0.132716     -0.567524
      6.03935      1.41716     11.46636         0.174778      0.058452      0.559450
      4.92911      6.99025     12.66890        -0.209611     -0.050498      0.032058
      6.32198      3.92279     12.69066         0.069167      0.064795     -0.486774
      3.69078      9.00915     12.75877        -0.002128      0.266103      0.101675
      1.01017      4.24770     13.16833        -0.006223      0.005110     -0.069568
      2.60075      6.95879     13.18776        -0.025363     -0.023785     -0.061600
     -0.00340      2.19487     13.74737         0.035984     -0.023180     -0.082011
      4.10406      2.32849     13.66865        -0.032606     -0.018632     -0.037552
      0.03973      8.04263     14.27757         0.042543     -0.019666     -0.104791
      5.45609      1.08580     15.28008        -0.025377     -0.055370     -0.080125
     -0.59593      5.45232     14.40824         0.037830      0.041573     -0.052056
     -0.64243     10.26972     14.78697        -0.004433      0.011443     -0.047701
      4.06939      6.38699     14.90931        -0.006550     -0.021852     -0.052479
      2.88260      8.47791     14.98410        -0.033759      0.016941     -0.072568
      0.64515      3.71318     15.51682         0.002586      0.003939     -0.056207
      3.18784      1.54525     15.74758        -0.027526     -0.028052     -0.072894
      3.49973      3.90649     15.38577        -0.026631     -0.039805     -0.054127
      0.51001      8.92980     16.40783        -0.035599     -0.040049     -0.030716
      6.49511      7.21508     16.32763         0.028484      0.025826     -0.042299
      6.36167      1.30248     17.97323         0.002252      0.022261     -0.038420
      5.83769      9.50681     16.76744         0.039283      0.034843     -0.052640
      2.15327      8.80700      8.82616         0.034382     -0.016062      0.019782
      0.32249      2.77367     11.46814         0.087715     -0.095306     -0.120313
      6.98016      0.12713     13.12647         0.018705     -0.006408      0.078866
      3.21415      4.78426     13.33802         0.017964      0.025808      0.085309
      0.23941      1.49197     16.19315        -0.021006      0.007259      0.001593
      5.44899      5.31052     16.15853        -0.009384     -0.004050     -0.000863
      3.66196      9.76113     16.61679         0.036211     -0.021000      0.027731
      5.65923      1.08061      9.78369        -0.061443      0.019112      0.147621
     -0.62047      9.94525     10.01594        -0.030528     -0.062063      0.164308
      4.00550      7.75169     13.89758         0.008211     -0.029843      0.289736
     -0.38084      3.80466     14.16138        -0.009306     -0.013250      0.230445
      4.50686      2.52422     15.35029         0.003042      0.127549      0.198578
     -0.92962      8.71592     15.51470         0.014931     -0.058712      0.196370
     -0.06736      6.72826     12.07131        -0.004789      0.047290      0.187135
      1.45225     10.22781     13.26525         0.007470     -0.025975      0.074152
      1.42827      6.40937     15.72703        -0.000585     -0.004390      0.018529
 -----------------------------------------------------------------------------------
    total drift:                               -0.036589     -0.026434     -0.085776
```

So E = −465.5028 − (−450.4850) − (−15.0644) = 0.047 eV, against PET-MAD's 0.045. The largest force on the molecule's atoms is 0.13 eV/Å.

### Result

| Molecule | PET-MAD (eV) | DFT at that geometry, where checked (eV) | Closest contacts (Å) |
| --- | --- | --- | --- |
| H₂O | −0.83 | −0.85 | H–F 1.85, O–Na 2.28 |
| CO₂ | −0.75 | −0.62 | O–Na 2.41, C–F 2.65 |
| NH₃ | −0.74 | −0.75 | H–F 2.08, N–Na 2.38 |
| CO | −0.36 |  | C–Na 2.68, O–F 3.01 |
| H₂O, split | 0.04 | 0.05 | H–F 1.06, O–Si 1.83 |

DFT differs from PET-MAD by −0.02, +0.13, −0.01 and 0.00 eV. The largest in size, 0.13 eV, is taken as PET-MAD's error bar for the molecules that were checked.

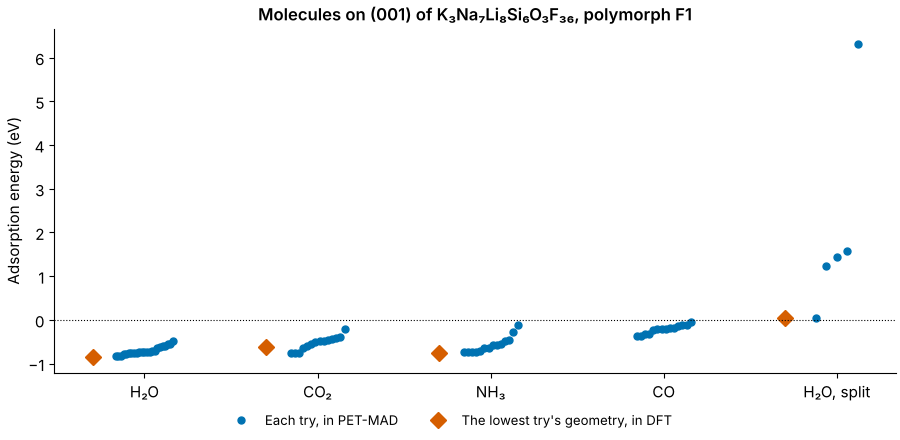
The adsorption energy at the end of each try that counts. Below zero the molecule is bound.

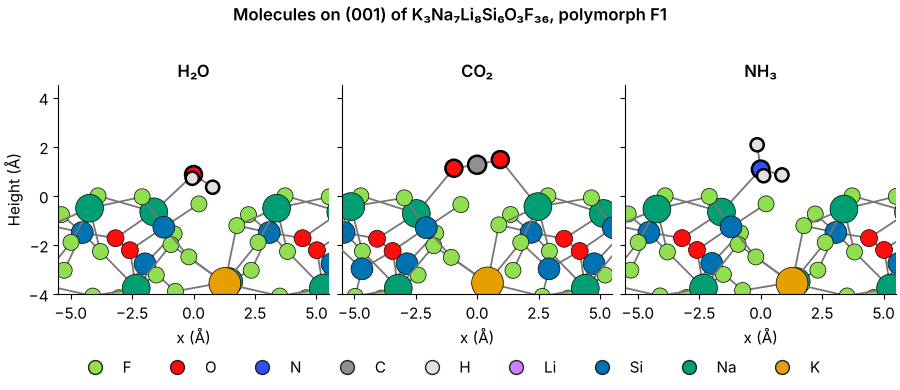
The geometries of the most strongly bound molecules in PET-MAD, seen along y, with a slice of the slab 7.2 Å deep. The molecule's atoms have heavy outlines and are drawn in front, and heights are from the face's outermost atom, which can lie outside the slice.

### Limits

These are static energies at 0 K for one molecule in each cell, with no zero-point energy or entropy. No barrier to splitting was calculated, and a search from random starts can miss the lowest site. Molecules with a spin, such as O₂, were left out, as PET-MAD has none. CO₂ was only started straight, and its lowest try stayed nearly so. Bent and bonded to the face, it might bind far more strongly. Under H₂O, split, an atom of the face moves 1.5 Å.

